# Simulated properties of Rb3Er2Cl3O12, polymorph S1

The nominal charges in Rb3Er2Cl3O12 are Rb +1, Er +3, Cl +5 and O -2. A structure search gave the polymorphs and their orderings their names. “The learned potential” is the interatomic potential of that search. Our DFT code, like VASP, is a plane-wave DFT code. These logs supplement a report on the compound, whose other calculations supply the inputs that aren't derived here.

S1, an ordered state, as relaxed in r²SCAN+rVV10 with no U, in fractional coordinates:
P1; a 6.274, b 6.301, c 20.362, α 96.2, β 93.4, γ 90.5
Rb 0.517 0.891 0.375
Rb 0.983 0.820 0.194
Rb 0.838 0.296 0.857
Rb 0.038 0.384 0.364
Rb 0.365 0.805 0.865
Rb 0.505 0.332 0.201
Er 0.917 0.288 0.063
Er 0.430 0.340 0.995
Er 0.850 0.841 0.979
Er 0.498 0.787 0.079
Cl 0.539 0.389 0.366
Cl 0.868 0.789 0.844
Cl 0.013 0.882 0.359
Cl 0.334 0.300 0.858
Cl 0.481 0.839 0.214
Cl 0.009 0.325 0.202
O 0.059 0.540 0.997
O 0.634 0.466 0.085
O 0.189 0.551 0.062
O 0.509 0.490 0.673
O 0.543 0.513 0.732
O 0.549 0.676 0.978
O 0.300 0.179 0.491
O 0.729 0.453 0.545
O 0.133 0.786 0.703
O 0.719 0.941 0.519
O 0.884 0.423 0.513
O 0.035 0.291 0.717
O 0.159 0.077 0.997
O 0.798 0.953 0.079
O 0.289 0.088 0.061
O 0.574 0.013 0.724
O 0.548 0.999 0.664
O 0.714 0.163 0.973
O 0.903 0.933 0.539
O 0.307 0.693 0.556
O 0.006 0.248 0.657
O 0.313 0.196 0.551
O 0.296 0.678 0.496
O 0.963 0.741 0.674
Rb has 1 to 3 O at 2.73–3.41 Å (uncounted ones from 3.31); Er has 5 or 6 O at 2.13–2.42 Å; O–O contacts of 1.21–1.50 Å.
By those neighbours, the Rb polyhedra share corners with one another and form isolated groups and chains; the Er polyhedra share corners, edges and faces with one another and form sheets; no two Cl share an anion. All the bonds between cations and anions together form isolated groups, chains and sheets.

A calculation below may use another cell or other axes, or relax the structure again.

## Magnetism of Rb3Er2Cl3O12, polymorph S1

These runs look for the magnetic ground state. They fix a Hubbard U, try several fillings of the open shells, and go on to compare spin orders where there are any to compare.

Starting structure, polymorph S1, as r²SCAN+rVV10 relaxed it
atoms  volume (Å³ an atom)
40     19.969

Our DFT code, linear response in r²SCAN+U, polymorph S1, in a first state, with U in = Er 4.0 eV, cell repeated 2×1×1
Crystal: 80 atoms, lattice volume = 1597.481 Å³
Er (atom 36 and its equivalents): n₀ = 10.9996, χ₀ = -0.0141 eV⁻¹, χ = -0.0140 eV⁻¹, U = 0.585 eV
Er (atom 37 and its equivalents): n₀ = 10.9997, χ₀ = -0.0141 eV⁻¹, χ = -0.0140 eV⁻¹, U = 0.587 eV
Er (atom 38 and its equivalents): n₀ = 11.0005, χ₀ = -0.0150 eV⁻¹, χ = -0.0149 eV⁻¹, U = 0.565 eV
Er (atom 39 and its equivalents): n₀ = 11.0005, χ₀ = -0.0150 eV⁻¹, χ = -0.0149 eV⁻¹, U = 0.566 eV

Our DFT code, linear response in r²SCAN+U, polymorph S1, in the lowest state of the search below, with U in = Er 4.0 eV, cell repeated 2×1×1
Crystal: 80 atoms, lattice volume = 1597.481 Å³
The response gave no U.

U by element, polymorph S1. The U used comes from the state before the last search, as the mean over that element's sites, and the last column is how far it moves when recalculated in that search's lowest state
element  U used (eV)  from                           change (eV)
Er       4.0          not calculated: a trial value  no usable value

Occupation-matrix control in r²SCAN+U, polymorph S1, Er with 11 electrons: 63 of 63 starts converged (its two orbital bases give 63 distinct high-spin fillings), and the lowest 10 are listed.

start                                                                         above lowest (eV an ion)  gap (eV)  moments (μB)
↑ x3 y3 z3 x(y2-z2) y(z2-x2) z(x2-y2) xyz, ↓ z3 y(z2-x2) z(x2-y2) xyz         0.0000                    0.10      O |m| 0.00 to 0.58 Er |m| 2.96 to 2.96
↑ z3 xz2 yz2 z(x2-y2) xyz x(x2-3y2) y(3x2-y2), ↓ z3 z(x2-y2) xyz y(3x2-y2)    0.0010                    0.11      O |m| 0.01 to 0.58 Er |m| 2.96 to 2.96
↑ z3 xz2 yz2 z(x2-y2) xyz x(x2-3y2) y(3x2-y2), ↓ z3 xz2 z(x2-y2) xyz          0.0099                    0.07      O |m| 0.01 to 0.58 Er |m| 2.96 to 2.96
↑ z3 xz2 yz2 z(x2-y2) xyz x(x2-3y2) y(3x2-y2), ↓ z3 xz2 x(x2-3y2) y(3x2-y2)   0.0099                    0.08      O |m| 0.01 to 0.58 Er |m| 2.96 to 2.96
↑ x3 y3 z3 x(y2-z2) y(z2-x2) z(x2-y2) xyz, ↓ x3 y3 x(y2-z2) xyz               0.0111                    0.09      O |m| 0.01 to 0.58 Er |m| 2.96 to 2.96
↑ x3 y3 z3 x(y2-z2) y(z2-x2) z(x2-y2) xyz, ↓ x3 y3 z3 z(x2-y2)                0.0111                    0.09      O |m| 0.01 to 0.58 Er |m| 2.96 to 2.96
↑ z3 xz2 yz2 z(x2-y2) xyz x(x2-3y2) y(3x2-y2), ↓ yz2 xyz x(x2-3y2) y(3x2-y2)  0.0117                    0.07      O |m| 0.01 to 0.58 Er |m| 2.96 to 2.96
↑ x3 y3 z3 x(y2-z2) y(z2-x2) z(x2-y2) xyz, ↓ z3 x(y2-z2) y(z2-x2) xyz         0.0259                    0.07      O |m| 0.01 to 0.58 Er |m| 2.96 to 2.96
↑ x3 y3 z3 x(y2-z2) y(z2-x2) z(x2-y2) xyz, ↓ z3 x(y2-z2) y(z2-x2) z(x2-y2)    0.0259                    0.07      O |m| 0.01 to 0.58 Er |m| 2.96 to 2.96
↑ x3 y3 z3 x(y2-z2) y(z2-x2) z(x2-y2) xyz, ↓ y3 x(y2-z2) y(z2-x2) xyz         0.0259                    0.07      O |m| 0.01 to 0.58 Er |m| 2.96 to 2.96

The routes to the ground state at that U, polymorph S1. Each is named for its start, which the run is free to leave. The fillings tried have the nominal charge's count of electrons, or one within an electron of it. Where none of them beat the state that the search began with, an element's lowest filling is that state's
route                          E (eV)         gap (eV)  moments (μB)
lowest of all                  -88211.42362   0.098     O |m| 0.00 to 0.58 Er +2.96,+2.96,+2.96,+2.96
each element's lowest filling  -88211.31847   0.072     O |m| 0.01 to 0.58 Er +2.96,+2.96,+2.96,+2.96
Our code's search              -88204.22042   0.075     O |m| 0.00 to 0.57 Er -0.99,-2.96,+2.96,+0.98
U-ramping                      not converged            none

Unlike fillings after relaxation of the cell and atoms in r²SCAN+U+D4, polymorph S1. The spin orders are calculated on filling 2
state      atoms  volume (Å³ an atom)  space group  E (eV)        gap (eV)  moments (μB)
filling 1  40     20.336               P1           -88209.15342  0.028     O |m| 0.00 to 0.58 Er +2.96,+0.99,-2.96,+0.98
filling 2  40     20.348               P1           -88212.93308  0.026     O |m| 0.01 to 0.58 Er +2.96,+2.96,+2.96,+2.96

The primitive cell to which the supercells and wavevectors below refer, and its spins, polymorph S1
a =   6.3124  -0.0016  -0.0161  (Å; length 6.312)
b =  -0.0632   6.3288  -0.0271  (Å; length 6.329)
c =  -1.2898  -2.3047  20.3869  (Å; length 20.557)
element  fractional position   moment (μB)
O        0.5245 0.4522 0.6680  -0.56
O        0.3166 0.2024 0.4981  -0.56
O        0.7167 0.4623 0.5359  +0.58
O        0.1509 0.7694 0.6995  +0.57
O        0.7130 0.9610 0.5278  +0.56
O        0.9797 0.2492 0.7099  +0.56
O        0.2883 0.6705 0.5566  -0.57
Er       0.9203 0.2955 0.0641  +2.96
Er       0.4329 0.3439 0.9950  +2.96
Er       0.8546 0.8446 0.9802  +2.96
Er       0.5007 0.7948 0.0788  +2.96

The lowest order after its own relaxation in r²SCAN+U+D4, polymorph S1. A supercell has its own k-mesh, so this energy doesn't compare with the primitive cell's
state         atoms  volume (Å³ an atom)  space group  E (eV)         gap (eV)  moments (μB)
lowest order  80     20.423               P1           -176426.82976  0.129     O |m| 0.00 to 0.58 Er -2.96,-2.96,+2.96,-2.96,+2.96,+2.97,-2.96,+2.96



Our DFT code, the run with spin–orbit coupling, polymorph S1. Fully relativistic potentials give this energy a zero of its own.
r²SCAN+U gives a shell that isn't half full too little orbital moment, in an f shell by several times, so its orbital and total moments here are unreliable
Magnetization: |M| = 15.8161 μB,  M = (+15.8161, +0.0015, -0.0012) μB
E sigma→0 (E₀):  -176190.033214 eV
--- Hubbard shell moments (per corrected site; Tr N in electrons; μ in μ_B) ---
  shell 0 (Er): Tr N=10.9997  μ_S=(-2.9016, +0.0000, +0.0001)  μ_L=(-0.9700, +0.0013, +0.0012)  μ=(-3.8716, +0.0013, +0.0013)
  shell 1 (Er): Tr N=10.9997  μ_S=(-2.9016, +0.0001, +0.0001)  μ_L=(-0.9706, +0.0015, +0.0015)  μ=(-3.8722, +0.0016, +0.0016)
  shell 2 (Er): Tr N=11.0007  μ_S=(+2.9002, -0.0003, -0.0001)  μ_L=(+0.9718, -0.0070, -0.0033)  μ=(+3.8719, -0.0073, -0.0034)
  shell 3 (Er): Tr N=11.0005  μ_S=(-2.9005, +0.0003, +0.0001)  μ_L=(-0.9721, +0.0067, +0.0036)  μ=(-3.8726, +0.0070, +0.0037)
  shell 4 (Er): Tr N=10.9997  μ_S=(+2.9014, -0.0000, -0.0001)  μ_L=(+0.9694, -0.0015, -0.0016)  μ=(+3.8708, -0.0015, -0.0017)
  (the other shells' lines are left out)

Our DFT code, high-frequency dielectric response in HSE06, polymorph S1
The run left the spins that it started with, so it sets no share of exact exchange, and the final method is HSE06+D4.

The calculations on polymorph S1 stopped here
The hybrid's relaxation didn't end.

### Limits

An order is the lowest only among the collinear ones that were tried, and on the one state of the open shells that they started from. Any temperature is for classical spins with fitted couplings. For an open f shell that isn't half filled, those leave out the shell's large anisotropy, and the temperature is no prediction.

## Inelastic neutron scattering of polymorph S1

The phonons here are calculated in the learned interatomic potential that was used for the structure search.

A neutron that creates a phonon loses that phonon's energy, so the scattering at each momentum transfer Q maps the spectrum. For one mode of angular frequency ω and eigenvector e, the strength is |Σ b·exp(−Q·U·Q/2)·(Q·e)/√m|²·(n + 1)·ħ/(2ω). Σ runs over the primitive cell's N atoms, b is the natural element's coherent scattering length in pymatgen's table, U the atom's mean square displacement, m its mass and n the mode's occupation. The dynamical matrix is taken at Q with the atoms' positions in its phases, so e already holds the phase factor through which the atoms interfere. S(Q, E) is the sum of the strengths in an energy bin, averaged over the directions of Q, and divided by N and by the bin's width. Modes under 0.1 THz are left out.

### Polymorph S1

The phonons are the learned potential's, from a supercell of 2120 atoms. In each of 40 shells of Q, 0.25 1/Å thick, 100 vectors were drawn at random. The table gives S(Q, E) in thousandths of fm² per meV and atom, averaged over ranges of Q in 1/Å. Empty rows are skipped. Below the optical modes the scattering comes from few of the vectors, and is the least sure. Warming fills the low modes, but its thermal factor also weakens every one-phonon line, so the warm spectrum can lie under the cold one at high energies.

| Energy (meV) | 20 K, Q 0 to 2 | 20 K, Q 2 to 4 | 20 K, Q 4 to 6 | 20 K, Q 6 to 8 | 20 K, Q 8 to 10 | 300 K, Q 2 to 10 |
| --- | --- | --- | --- | --- | --- | --- |
| 0.0 to 2.6 | 11.0 | 166.5 | 302.6 | 404.5 | 403.1 | 548.3 |
| 2.6 to 5.2 | 21.1 | 207.5 | 424.4 | 586.6 | 573.3 | 451.9 |
| 5.2 to 7.8 | 32.3 | 198.1 | 483.0 | 710.2 | 709.3 | 399.7 |
| 7.8 to 10.4 | 27.5 | 130.5 | 321.3 | 460.2 | 474.3 | 215.7 |
| 10.4 to 13.0 | 20.7 | 97.4 | 224.8 | 307.8 | 356.5 | 142.8 |
| 13.0 to 15.6 | 8.4 | 51.0 | 127.3 | 177.9 | 224.3 | 80.9 |
| 15.6 to 18.2 | 0.6 | 3.9 | 11.9 | 17.8 | 26.7 | 13.2 |
| 18.2 to 20.8 | 10.5 | 58.4 | 157.1 | 261.8 | 392.6 | 170.4 |
| 20.8 to 23.5 | 6.5 | 43.9 | 109.2 | 194.0 | 290.2 | 124.7 |
| 23.5 to 26.1 | 1.3 | 8.4 | 23.5 | 39.7 | 65.5 | 26.3 |
| 26.1 to 28.7 | 1.6 | 10.5 | 28.9 | 49.5 | 67.2 | 31.4 |
| 28.7 to 31.3 | 0.8 | 6.0 | 14.8 | 28.6 | 41.2 | 18.4 |
| 31.3 to 33.9 | 0.3 | 2.7 | 8.6 | 12.3 | 16.2 | 8.4 |
| 33.9 to 36.5 | 0.7 | 5.6 | 15.1 | 26.4 | 37.4 | 17.1 |
| 36.5 to 39.1 | 0.6 | 4.2 | 12.0 | 20.5 | 30.2 | 13.1 |
| 39.1 to 41.7 | 0.7 | 4.2 | 11.4 | 17.0 | 26.0 | 11.4 |
| 41.7 to 44.3 | 1.0 | 5.1 | 15.0 | 25.3 | 37.9 | 15.7 |
| 44.3 to 46.9 | 0.5 | 2.8 | 8.5 | 15.8 | 20.6 | 8.9 |
| 46.9 to 49.5 | 0.4 | 2.4 | 6.3 | 12.5 | 16.7 | 6.7 |
| 49.5 to 52.1 | 0.4 | 2.5 | 6.2 | 11.8 | 16.7 | 6.5 |
| 52.1 to 54.7 | 0.3 | 2.1 | 5.7 | 10.5 | 15.5 | 5.9 |
| 54.7 to 57.3 | 0.3 | 2.2 | 5.6 | 10.2 | 15.2 | 5.9 |
| 57.3 to 59.9 | 0.2 | 1.0 | 2.7 | 4.7 | 6.4 | 2.5 |
| 59.9 to 62.5 | 0.2 | 1.6 | 3.6 | 5.9 | 9.3 | 3.5 |
| 62.5 to 65.1 | 0.3 | 1.4 | 4.3 | 7.6 | 11.0 | 4.3 |
| 67.7 to 70.4 | 0.5 | 2.5 | 5.7 | 9.6 | 14.6 | 5.6 |
| 70.4 to 73.0 | 0.2 | 0.9 | 2.1 | 3.6 | 6.2 | 2.2 |
| 73.0 to 75.6 | 0.1 | 0.6 | 1.4 | 2.5 | 3.1 | 1.3 |
| 104.2 to 106.8 | 0.4 | 3.3 | 4.3 | 12.2 | 13.8 | 4.4 |
| 195.4 to 198.0 | 0.6 | 7.2 | 8.1 | 9.9 | 15.5 | 0.7 |

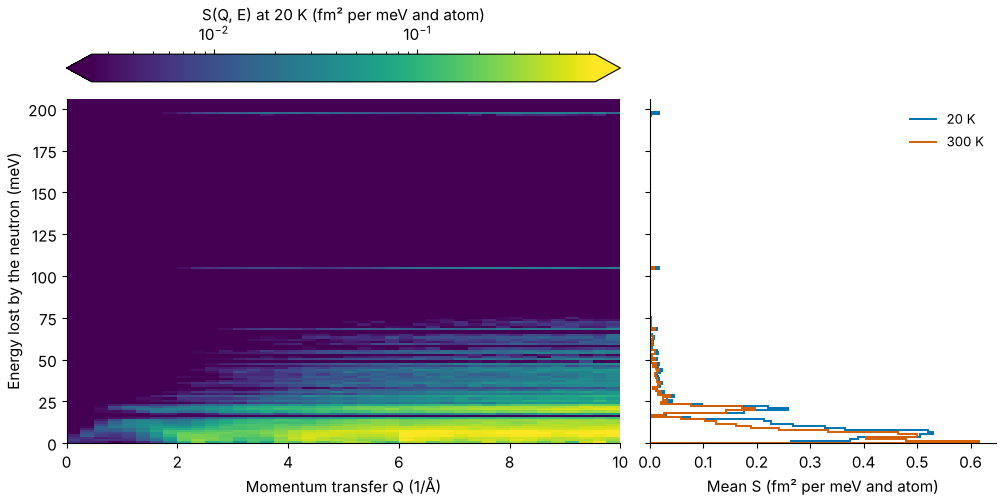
The coherent one-phonon scattering by a powder of S1 at 20 K (left, on a logarithmic scale), and its mean over Q from 2 to 10 1/Å at two temperatures (right). The speckle comes from sampling 100 vectors in each shell of Q.

These are the peaks of the mean spectrum at 20 K. A peak is a bin, 1.30 meV wide, that stands over three combined standard errors above the dip between it and any higher one. The search starts after the first bin that lies wholly above 0.1 THz, and at most the ten highest are listed.

| Energy (meV) | THz | S (fm² per meV and atom) | Standard error of S over ten batches of directions |
| --- | --- | --- | --- |
| 5.9 | 1.42 | 0.5298 | ±0.0077 |
| 20.2 | 4.88 | 0.2593 | ±0.0035 |
| 25.4 | 6.14 | 0.0423 | ±0.0017 |
| 28.0 | 6.77 | 0.0459 | ±0.0008 |
| 30.6 | 7.40 | 0.0269 | ±0.0007 |
| 35.8 | 8.66 | 0.0237 | ±0.0007 |
| 43.6 | 10.55 | 0.0229 | ±0.0009 |
| 47.6 | 11.50 | 0.0173 | ±0.0004 |
| 104.9 | 25.36 | 0.0168 | ±0.0004 |
| 197.4 | 47.73 | 0.0175 | ±0.0002 |

### Limits

As a test, six supercells were drawn from the harmonic phonons' own distribution of displacements, with zero-point motion. This is the rms force that the harmonic constants miss in them, as a share of the whole, at the first of 100, 300 and 600 K where it passes 40%. The test's supercell is smaller than the phonons', and has harmonic constants of its own. A large share need not shift an element's mean frequency much.

| T (K) | All atoms of S1 | O | Cl | Rb | Er |
| --- | --- | --- | --- | --- | --- |
| 100 | 95% | 95% | 24% | 30% | 26% |

The bars cover the sampling alone. Incoherent scattering, absorption, scattering by several phonons and the modes' widths are left out, as is which Q and E an instrument can reach. In S1 95% of the rms force at 100 K isn't harmonic, so its values at that temperature and above are rough. No separate long-range electric term is added to the phonons, so the splitting of longitudinal from transverse optical modes is missing at Γ and rough near it. The potential has no spins, and magnetic scattering is left out.

## Local structure and the atoms' vibrations of polymorph S1

The phonons here are calculated in the learned interatomic potential that was used for the structure search.

Total scattering and X-ray absorption fine structure see distances between atoms, blurred by vibration. Neighbours tend to move together, so the blur is less than their separate motions would give. For two atoms joined by the unit vector d, the mean square relative displacement is σ² = d·U₁·d + d·U₂·d − 2⟨(d·u₁)(d·u₂)⟩, where U is an atom's own mean square displacement and the last term is summed over all the phonons with their phases.

### Polymorph S1

The phonons are the learned potential's, from a supercell of 2120 atoms and a mesh of 12×12×4 wave vectors. Distances are those of its static structure, with no thermal expansion.

#### Near contacts

Each row is a set of contacts that symmetry makes equal, in the first shell of its two elements. Two elements are listed if their shortest distance is within 1.25 times the larger of their nearest-neighbour distances. A shell ends at the widest gap in their distances that begins within 1.35 times the shortest. σ² is in Å². The last column is the share of the two atoms' separate motion at 300 K that their moving together removes.

| Pair | Length (Å) | In the primitive cell | σ² at 20 K | σ² at 100 K | σ² at 200 K | σ² at 300 K | σ² at 450 K | σ² at 600 K | Correlation |
| --- | --- | --- | --- | --- | --- | --- | --- | --- | --- |
| O–O | 1.206 | 1 | 0.0013 | 0.0013 | 0.0013 | 0.0013 | 0.0013 | 0.0014 | 99% |
| O–O | 1.207 | 1 | 0.0013 | 0.0013 | 0.0013 | 0.0013 | 0.0013 | 0.0014 | 99% |
| O–O | 1.207 | 1 | 0.0013 | 0.0013 | 0.0013 | 0.0013 | 0.0013 | 0.0014 | 99% |
| O–O | 1.207 | 1 | 0.0013 | 0.0013 | 0.0013 | 0.0013 | 0.0013 | 0.0014 | 100% |
| O–O | 1.207 | 1 | 0.0013 | 0.0013 | 0.0013 | 0.0013 | 0.0013 | 0.0014 | 99% |
| O–O | 1.208 | 1 | 0.0013 | 0.0013 | 0.0013 | 0.0013 | 0.0013 | 0.0014 | 99% |
| O–O | 1.208 | 1 | 0.0013 | 0.0013 | 0.0013 | 0.0013 | 0.0013 | 0.0014 | 99% |
| O–O | 1.208 | 1 | 0.0013 | 0.0013 | 0.0013 | 0.0013 | 0.0013 | 0.0014 | 99% |
| O–O | 1.507 | 1 | 0.0025 | 0.0025 | 0.0025 | 0.0026 | 0.0029 | 0.0034 | 94% |
| O–O | 1.508 | 1 | 0.0025 | 0.0025 | 0.0025 | 0.0026 | 0.0029 | 0.0034 | 94% |
| Rb–O | 2.751 | 1 | 0.0048 | 0.0068 | 0.0106 | 0.0149 | 0.0216 | 0.0284 | 64% |
| Rb–O | 2.762 | 1 | 0.0051 | 0.0073 | 0.0113 | 0.0159 | 0.0231 | 0.0304 | 63% |
| Rb–O | 2.788 | 1 | 0.0050 | 0.0068 | 0.0104 | 0.0144 | 0.0209 | 0.0274 | 64% |
| Rb–O | 2.798 | 1 | 0.0048 | 0.0067 | 0.0104 | 0.0145 | 0.0210 | 0.0276 | 62% |
| Er–O | 2.155 | 1 | 0.0027 | 0.0028 | 0.0032 | 0.0038 | 0.0051 | 0.0064 | 75% |
| Er–O | 2.155 | 1 | 0.0027 | 0.0028 | 0.0033 | 0.0040 | 0.0052 | 0.0066 | 87% |
| Er–O | 2.158 | 1 | 0.0027 | 0.0028 | 0.0032 | 0.0039 | 0.0051 | 0.0065 | 75% |
| Er–O | 2.159 | 1 | 0.0028 | 0.0029 | 0.0033 | 0.0040 | 0.0054 | 0.0068 | 87% |
| Er–O | 2.166 | 1 | 0.0027 | 0.0028 | 0.0032 | 0.0040 | 0.0053 | 0.0067 | 76% |
| Er–O | 2.174 | 1 | 0.0027 | 0.0028 | 0.0033 | 0.0041 | 0.0055 | 0.0070 | 76% |
| Er–O | 2.219 | 1 | 0.0029 | 0.0032 | 0.0039 | 0.0050 | 0.0068 | 0.0088 | 70% |
| Er–O | 2.225 | 1 | 0.0029 | 0.0032 | 0.0040 | 0.0051 | 0.0070 | 0.0090 | 70% |
| Er–O | 2.260 | 1 | 0.0034 | 0.0036 | 0.0046 | 0.0059 | 0.0081 | 0.0104 | 78% |
| Er–O | 2.263 | 1 | 0.0034 | 0.0037 | 0.0047 | 0.0060 | 0.0083 | 0.0107 | 77% |
| Er–O | 2.306 | 1 | 0.0033 | 0.0036 | 0.0047 | 0.0061 | 0.0085 | 0.0109 | 59% |
| Er–O | 2.315 | 1 | 0.0033 | 0.0037 | 0.0049 | 0.0063 | 0.0088 | 0.0114 | 58% |
| Er–O | 2.372 | 1 | 0.0039 | 0.0042 | 0.0056 | 0.0073 | 0.0103 | 0.0134 | 65% |
| Er–O | 2.373 | 1 | 0.0039 | 0.0042 | 0.0056 | 0.0074 | 0.0104 | 0.0135 | 65% |
| Er–O | 2.374 | 1 | 0.0035 | 0.0038 | 0.0049 | 0.0063 | 0.0088 | 0.0114 | 56% |
| Er–O | 2.376 | 1 | 0.0035 | 0.0038 | 0.0049 | 0.0063 | 0.0088 | 0.0114 | 56% |
| Er–O | 2.397 | 1 | 0.0044 | 0.0049 | 0.0066 | 0.0089 | 0.0127 | 0.0166 | 63% |
| Er–O | 2.398 | 1 | 0.0044 | 0.0049 | 0.0067 | 0.0090 | 0.0127 | 0.0166 | 64% |
| Er–O | 2.414 | 1 | 0.0045 | 0.0049 | 0.0066 | 0.0089 | 0.0126 | 0.0165 | 66% |
| Er–O | 2.416 | 1 | 0.0036 | 0.0040 | 0.0054 | 0.0071 | 0.0100 | 0.0130 | 54% |
| Er–O | 2.416 | 1 | 0.0045 | 0.0050 | 0.0067 | 0.0090 | 0.0128 | 0.0167 | 66% |
| Er–O | 2.416 | 1 | 0.0036 | 0.0041 | 0.0054 | 0.0072 | 0.0101 | 0.0131 | 54% |
| Er–O | 2.605 | 1 | 0.0056 | 0.0079 | 0.0127 | 0.0180 | 0.0263 | 0.0347 | 15% |
| Er–O | 2.608 | 1 | 0.0056 | 0.0079 | 0.0126 | 0.0178 | 0.0260 | 0.0344 | 15% |
| Rb–Cl | 3.115 | 1 | 0.0043 | 0.0056 | 0.0090 | 0.0129 | 0.0189 | 0.0250 | 62% |
| Rb–Cl | 3.115 | 1 | 0.0043 | 0.0056 | 0.0090 | 0.0128 | 0.0188 | 0.0249 | 62% |
| Rb–Cl | 3.115 | 1 | 0.0043 | 0.0056 | 0.0091 | 0.0130 | 0.0191 | 0.0253 | 64% |
| Rb–Cl | 3.120 | 1 | 0.0043 | 0.0059 | 0.0096 | 0.0138 | 0.0202 | 0.0267 | 65% |
| Rb–Cl | 3.130 | 1 | 0.0045 | 0.0061 | 0.0101 | 0.0145 | 0.0213 | 0.0282 | 65% |
| Rb–Cl | 3.140 | 1 | 0.0045 | 0.0062 | 0.0103 | 0.0148 | 0.0218 | 0.0288 | 64% |
| Rb–Cl | 3.145 | 1 | 0.0045 | 0.0059 | 0.0097 | 0.0139 | 0.0204 | 0.0270 | 61% |
| Rb–Cl | 3.147 | 1 | 0.0045 | 0.0060 | 0.0098 | 0.0141 | 0.0207 | 0.0274 | 61% |
| Rb–Cl | 3.149 | 1 | 0.0045 | 0.0062 | 0.0102 | 0.0146 | 0.0215 | 0.0284 | 62% |
| Rb–Cl | 3.150 | 1 | 0.0047 | 0.0066 | 0.0109 | 0.0157 | 0.0231 | 0.0306 | 64% |
| Rb–Cl | 3.151 | 1 | 0.0045 | 0.0061 | 0.0100 | 0.0144 | 0.0212 | 0.0280 | 60% |
| Rb–Cl | 3.153 | 2 | 0.0047 | 0.0066 | 0.0110 | 0.0158 | 0.0233 | 0.0309 | 64% |
| Rb–Cl | 3.153 | 1 | 0.0046 | 0.0065 | 0.0107 | 0.0155 | 0.0228 | 0.0301 | 60% |
| Rb–Cl | 3.156 | 1 | 0.0048 | 0.0066 | 0.0111 | 0.0160 | 0.0235 | 0.0312 | 64% |
| Rb–Cl | 3.156 | 1 | 0.0045 | 0.0064 | 0.0107 | 0.0153 | 0.0225 | 0.0299 | 57% |
| Rb–Cl | 3.157 | 1 | 0.0046 | 0.0065 | 0.0108 | 0.0156 | 0.0229 | 0.0304 | 57% |
| Rb–Cl | 3.158 | 1 | 0.0047 | 0.0067 | 0.0112 | 0.0161 | 0.0237 | 0.0314 | 59% |
| Rb–Cl | 3.160 | 1 | 0.0048 | 0.0067 | 0.0111 | 0.0160 | 0.0236 | 0.0313 | 63% |
| Rb–Cl | 3.162 | 1 | 0.0048 | 0.0067 | 0.0113 | 0.0163 | 0.0239 | 0.0317 | 63% |
| Rb–Cl | 3.168 | 1 | 0.0047 | 0.0066 | 0.0110 | 0.0158 | 0.0232 | 0.0308 | 58% |
| Rb–Cl | 3.170 | 1 | 0.0047 | 0.0066 | 0.0110 | 0.0159 | 0.0234 | 0.0310 | 57% |
| Rb–Cl | 3.187 | 1 | 0.0047 | 0.0067 | 0.0111 | 0.0160 | 0.0236 | 0.0313 | 54% |
| Rb–Cl | 3.197 | 1 | 0.0047 | 0.0069 | 0.0115 | 0.0166 | 0.0245 | 0.0325 | 54% |
| Rb–Cl | 3.242 | 1 | 0.0063 | 0.0099 | 0.0174 | 0.0255 | 0.0378 | 0.0501 | 70% |
| Rb–Cl | 3.267 | 1 | 0.0066 | 0.0107 | 0.0191 | 0.0280 | 0.0415 | 0.0552 | 65% |
| Rb–Cl | 3.308 | 1 | 0.0060 | 0.0119 | 0.0216 | 0.0317 | 0.0471 | 0.0626 | 47% |
| Rb–Cl | 3.348 | 1 | 0.0070 | 0.0151 | 0.0279 | 0.0412 | 0.0613 | 0.0815 | 44% |
| Er–Cl | 2.728 | 1 | 0.0029 | 0.0033 | 0.0049 | 0.0068 | 0.0098 | 0.0129 | 80% |
| Er–Cl | 2.735 | 1 | 0.0030 | 0.0036 | 0.0053 | 0.0074 | 0.0108 | 0.0142 | 79% |
| Er–Cl | 2.797 | 1 | 0.0034 | 0.0042 | 0.0066 | 0.0093 | 0.0136 | 0.0179 | 74% |
| Er–Cl | 2.822 | 1 | 0.0035 | 0.0044 | 0.0070 | 0.0100 | 0.0146 | 0.0193 | 72% |

Where a shell is narrow, a measurement sees its thermal σ² and the static variance of its lengths added together. By kind, and split at any gap of over 0.2 Å, these are:

| Pair | Contacts in the primitive cell | Mean length (Å) | Static variance (Å²) | Thermal σ² at 20 K (Å²) | At 300 K | Range of lengths (Å) | Range of σ² at 300 K |
| --- | --- | --- | --- | --- | --- | --- | --- |
| O–O from 1.21 Å | 8 | 1.207 | 0.0000 | 0.0013 | 0.0013 | 1.206 to 1.208 | 0.0013 to 0.0013 |
| O–O from 1.51 Å | 2 | 1.507 | 0.0000 | 0.0025 | 0.0026 | 1.507 to 1.508 | 0.0026 to 0.0026 |
| Rb–O | 4 | 2.775 | 0.0004 | 0.0049 | 0.0149 | 2.751 to 2.798 | 0.0144 to 0.0159 |
| Er–O | 24 | 2.322 | 0.0168 | 0.0036 | 0.0071 | 2.155 to 2.608 | 0.0038 to 0.0180 |
| Rb–Cl | 28 | 3.170 | 0.0030 | 0.0048 | 0.0174 | 3.115 to 3.348 | 0.0128 to 0.0412 |
| Er–Cl | 4 | 2.771 | 0.0016 | 0.0032 | 0.0084 | 2.728 to 2.822 | 0.0068 to 0.0100 |

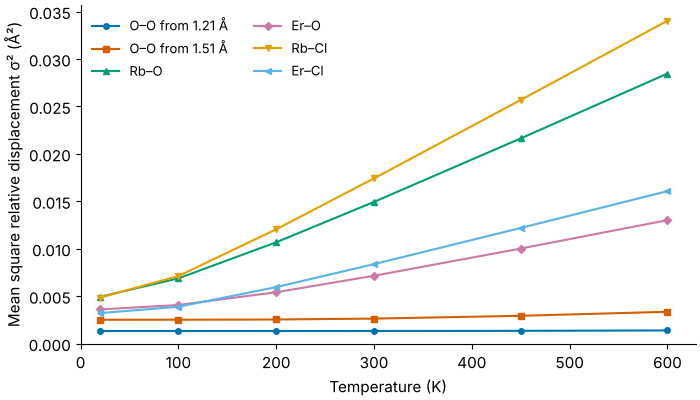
The mean σ² of each kind of near contact in S1. A stiff bond has a small value that rises slowly.

#### Pair distribution

Every pair within 13.5 Å adds a Gaussian of variance σ² at its distance. With ρᵢⱼ(r) the pairs of two elements per Å and per atom, each counted from both of its atoms, ρ the atoms per Å³ and w an element's weight, G(r) = Σ wᵢ·wⱼ·ρᵢⱼ(r)/(⟨w⟩²·r) − 4πr·ρ. Here ρ = 1/20.380. For X-rays w is taken as the atomic number, and for neutrons it is the natural element's scattering length in pymatgen's table. At 300 K, in 1/Å²:

| r (Å) | X-rays | neutrons |
| --- | --- | --- |
| 1.20 | −0.15 | 1.90 |
| 1.30 | −0.78 | −0.69 |
| 1.40 | −0.85 | −0.80 |
| 1.50 | −0.84 | −0.53 |
| 1.60 | −0.97 | −0.89 |
| 1.70 | −1.04 | −1.02 |
| 1.80 | −1.10 | −1.07 |
| 1.90 | −1.16 | −1.12 |
| 2.00 | −1.16 | −1.12 |
| 2.10 | −0.33 | −0.54 |
| 2.20 | 0.51 | 0.07 |
| 2.30 | 0.30 | −0.04 |
| 2.40 | 0.17 | −0.09 |
| 2.50 | −0.65 | −0.60 |
| 2.60 | −0.93 | −0.67 |
| 2.70 | −0.45 | −0.18 |
| 2.80 | −0.40 | 0.02 |
| 2.90 | −0.69 | 0.09 |
| 3.00 | −0.21 | 0.66 |
| 3.10 | 2.55 | 1.73 |
| 3.20 | 4.16 | 2.07 |
| 3.30 | 1.05 | 1.28 |
| 3.40 | 0.13 | 0.83 |
| 3.50 | −0.53 | 0.51 |
| 3.60 | −0.20 | 0.22 |
| 3.70 | −0.41 | −0.12 |
| 3.80 | −0.30 | −0.34 |
| 3.90 | 0.48 | −0.40 |
| 4.00 | 2.42 | −0.24 |
| 4.10 | 4.42 | 0.05 |
| 4.20 | 3.48 | 0.14 |
| 4.30 | 1.62 | 0.15 |
| 4.40 | 1.29 | 0.35 |
| 4.50 | 1.35 | 0.58 |
| 4.60 | 1.04 | 0.35 |
| 4.70 | 1.02 | −0.24 |
| 4.80 | 0.89 | −0.50 |
| 4.90 | −0.04 | −0.49 |
| 5.00 | −0.51 | −0.37 |
| 5.10 | −0.56 | −0.25 |
| 5.20 | −0.60 | −0.17 |
| 5.30 | −0.66 | −0.14 |
| 5.40 | −0.66 | −0.11 |
| 5.50 | −0.67 | −0.13 |
| 5.60 | −0.76 | −0.21 |
| 5.70 | −0.68 | −0.19 |
| 5.80 | −0.57 | −0.11 |
| 5.90 | −0.73 | −0.16 |
| 6.00 | −0.90 | −0.17 |
| 6.10 | −0.21 | 0.15 |
| 6.20 | 1.90 | 0.76 |
| 6.30 | 3.04 | 1.03 |
| 6.40 | 1.34 | 0.58 |
| 6.50 | −0.21 | −0.05 |
| 6.60 | −0.54 | −0.45 |
| 6.70 | −0.25 | −0.48 |
| 6.80 | −0.06 | −0.21 |
| 6.90 | −0.02 | 0.12 |
| 7.00 | 0.17 | 0.32 |
| 7.10 | 1.05 | 0.44 |
| 7.20 | 2.29 | 0.41 |
| 7.30 | 2.71 | 0.21 |
| 7.40 | 2.34 | 0.03 |
| 7.50 | 2.06 | 0.02 |
| 7.60 | 1.86 | 0.12 |
| 7.70 | 1.50 | 0.15 |
| 7.80 | 0.79 | 0.03 |
| 7.90 | −0.01 | −0.16 |
| 8.00 | −0.47 | −0.29 |

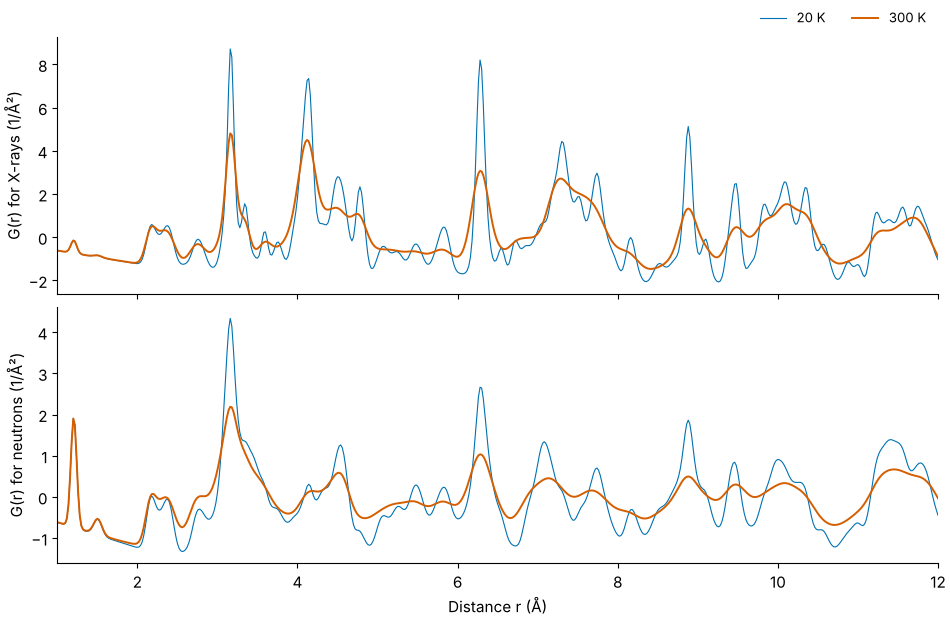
The reduced pair distribution function of S1 at 20 and 300 K, weighted for X-rays and for neutrons. The peaks' widths come from harmonic vibration alone, with no instrument's blur.

#### Kinetic energies and isotopes

An atom's kinetic energy K is half of its share of every mode's energy, and its mean force constant is its mass times its mean square angular frequency. K exceeds the classical 3kT/2 by an amount that, when hot, goes as the force constant over the mass, so among one element's sites the stiffest draws the heavy isotopes most. Modes too soft to count elsewhere are given their classical energy here. For a nominal isotope one unit heavier than the element's mean mass m, whether or not it has one, ln β = (K/kT − 3/2)/(m + 1), to first order in the mass. For the first site below at 300 K that is (49.859/25.852 − 1.5)/(16.00 + 1) = 25.21×10⁻³. Between two phases at equilibrium the difference of their 1000 ln β is the vibrational part of the fractionation, per thousand. In the heaviest elements the nucleus's size matters more.

| Element | Atoms | Nearest neighbour (Å) | K at 20 K (meV) | K at 300 K | K at 600 K | Force constant (N/m) | 1000 ln β at 300 K | At 600 K |
| --- | --- | --- | --- | --- | --- | --- | --- | --- |
| O | 1 | 1.508 | 32.054 | 49.859 | 83.750 | 165 | 25.21 | 7.05 |
| O | 1 | 2.166 | 37.077 | 50.670 | 83.848 | 163 | 27.06 | 7.16 |
| O | 1 | 1.508 | 34.477 | 50.913 | 84.312 | 179 | 27.61 | 7.69 |
| O | 1 | 1.208 | 30.027 | 57.265 | 90.510 | 400 | 42.07 | 14.74 |
| O | 1 | 1.208 | 29.902 | 57.222 | 90.482 | 399 | 41.97 | 14.71 |
| O | 1 | 2.158 | 37.594 | 50.964 | 84.004 | 167 | 27.73 | 7.34 |
| O | 1 | 1.207 | 30.750 | 57.360 | 90.564 | 401 | 42.28 | 14.80 |
| O | 1 | 1.207 | 29.629 | 57.299 | 90.567 | 402 | 42.14 | 14.80 |
| O | 1 | 1.207 | 29.153 | 57.237 | 90.528 | 401 | 42.00 | 14.76 |
| O | 1 | 1.206 | 29.886 | 57.337 | 90.589 | 403 | 42.23 | 14.83 |
| O | 1 | 1.207 | 29.753 | 57.328 | 90.585 | 403 | 42.21 | 14.82 |
| O | 1 | 1.208 | 29.578 | 57.218 | 90.496 | 400 | 41.96 | 14.72 |
| O | 1 | 1.507 | 34.503 | 50.927 | 84.321 | 179 | 27.65 | 7.70 |
| O | 1 | 2.155 | 37.720 | 51.047 | 84.051 | 168 | 27.92 | 7.39 |
| O | 1 | 1.507 | 32.038 | 49.858 | 83.750 | 165 | 25.21 | 7.05 |
| O | 1 | 1.208 | 30.315 | 57.294 | 90.527 | 400 | 42.13 | 14.76 |
| O | 1 | 1.208 | 30.400 | 57.318 | 90.542 | 401 | 42.19 | 14.78 |
| O | 1 | 2.174 | 36.844 | 50.515 | 83.760 | 161 | 26.71 | 7.06 |
| O | 1 | 1.206 | 29.887 | 57.344 | 90.592 | 403 | 42.25 | 14.83 |
| O | 1 | 1.207 | 30.834 | 57.395 | 90.587 | 402 | 42.36 | 14.83 |
| O | 1 | 1.208 | 29.613 | 57.236 | 90.506 | 400 | 42.00 | 14.73 |
| O | 1 | 1.207 | 31.177 | 57.435 | 90.607 | 403 | 42.46 | 14.85 |
| O | 1 | 1.207 | 30.907 | 57.380 | 90.574 | 402 | 42.33 | 14.81 |
| O | 1 | 1.207 | 29.630 | 57.293 | 90.555 | 402 | 42.13 | 14.79 |
| Cl | 1 | 3.130 | 12.000 | 40.140 | 78.242 | 39 | 1.45 | 0.36 |
| Cl | 1 | 2.735 | 14.785 | 40.774 | 78.564 | 57 | 2.12 | 0.53 |
| Cl | 1 | 3.150 | 11.744 | 40.085 | 78.214 | 37 | 1.39 | 0.35 |
| Cl | 1 | 2.797 | 14.502 | 40.691 | 78.522 | 54 | 2.03 | 0.51 |
| Cl | 1 | 2.728 | 15.078 | 40.861 | 78.609 | 59 | 2.21 | 0.56 |
| Cl | 1 | 2.822 | 14.523 | 40.691 | 78.522 | 54 | 2.03 | 0.51 |
| Rb | 1 | 3.150 | 7.537 | 39.343 | 77.840 | 39 | 0.25 | 0.06 |
| Rb | 1 | 2.798 | 8.547 | 39.512 | 77.925 | 50 | 0.33 | 0.08 |
| Rb | 1 | 2.762 | 8.070 | 39.445 | 77.891 | 46 | 0.30 | 0.07 |
| Rb | 1 | 3.130 | 7.397 | 39.338 | 77.837 | 38 | 0.25 | 0.06 |
| Rb | 1 | 2.751 | 8.107 | 39.453 | 77.896 | 46 | 0.30 | 0.08 |
| Rb | 1 | 2.788 | 8.565 | 39.517 | 77.928 | 50 | 0.33 | 0.08 |
| Er | 1 | 2.166 | 12.698 | 40.538 | 78.452 | 239 | 0.40 | 0.10 |
| Er | 1 | 2.174 | 12.695 | 40.537 | 78.452 | 239 | 0.40 | 0.10 |
| Er | 1 | 2.155 | 12.591 | 40.611 | 78.494 | 251 | 0.42 | 0.11 |
| Er | 1 | 2.155 | 12.624 | 40.616 | 78.496 | 251 | 0.42 | 0.11 |

### Limits

As a test, six supercells were drawn from the harmonic phonons' own distribution of displacements, with zero-point motion. This is the rms force that the harmonic constants miss in them, as a share of the whole, at the first of 100, 300 and 600 K where it passes 40%. The test's supercell is smaller than the phonons', and has harmonic constants of its own. A large share need not shift an element's mean frequency much.

| T (K) | All atoms of S1 | O | Cl | Rb | Er |
| --- | --- | --- | --- | --- | --- |
| 100 | 95% | 95% | 24% | 30% | 26% |

The motion is harmonic, so the peaks are symmetric. These values have no error bar of their own. The potential has no spins, so magnetic order, its heat capacity and its coupling to the lattice are left out. In S1 95% of the rms force at 100 K isn't harmonic, so its values at that temperature and above are rough. No separate long-range electric term is added to the phonons, so the splitting of longitudinal from transverse optical modes is missing at Γ and rough near it.
